# Simulated properties of VXe2Se3N, polymorph S223

The nominal charges in VXe2Se3N are V +5, Xe +2, Se -2 and N -3. A structure search gave the polymorphs and their orderings their names. “The learned potential” is the interatomic potential of that search. Our DFT code, like VASP, is a plane-wave DFT code. These logs supplement a report on the compound, whose other calculations supply the inputs that aren't derived here.

S223, an ordered state, as partly relaxed in r²SCAN+rVV10 with no U, in fractional coordinates:
P1; a 6.696, b 10.621, c 25.805, α 79.3, β 86.3, γ 89.9
V 0.282 0.802 0.356
V 0.050 0.655 0.235
V 0.758 0.802 0.356
V 0.047 0.110 0.245
V 0.768 0.258 0.366
V 0.548 0.111 0.243
V 0.267 0.258 0.366
V 0.551 0.655 0.234
Se 0.816 0.782 0.173
Se 0.283 0.060 0.320
Se 0.504 0.874 0.422
Se 0.035 0.312 0.292
Se 0.813 0.037 0.181
Se 0.003 0.131 0.427
Se 0.314 0.782 0.173
Se 0.774 0.060 0.320
Se 0.005 0.875 0.417
Se 0.038 0.852 0.282
Se 0.313 0.038 0.181
Se 0.007 0.651 0.409
Se 0.312 0.264 0.190
Se 0.779 0.601 0.308
Se 0.006 0.377 0.413
Se 0.539 0.855 0.279
Se 0.312 0.537 0.187
Se 0.506 0.647 0.413
Se 0.810 0.265 0.190
Se 0.285 0.602 0.308
Se 0.505 0.377 0.412
Se 0.536 0.311 0.291
Se 0.812 0.536 0.187
Se 0.502 0.132 0.428
Xe 0.220 0.209 0.560
Xe 0.598 0.237 0.045
Xe 0.215 0.677 0.558
Xe 0.647 0.834 0.799
Xe 0.620 0.025 0.926
Xe 0.598 0.694 0.040
Xe 0.179 0.890 0.680
Xe 0.644 0.327 0.800
Xe 0.719 0.952 0.561
Xe 0.097 0.988 0.040
Xe 0.722 0.439 0.548
Xe 0.145 0.562 0.798
Xe 0.124 0.761 0.923
Xe 0.096 0.454 0.052
Xe 0.684 0.628 0.676
Xe 0.144 0.094 0.805
N 0.719 0.507 0.925
N 0.125 0.384 0.685
N 0.286 0.375 0.675
N 0.576 0.532 0.908
N 0.061 0.277 0.922
N 0.612 0.136 0.682
N 0.772 0.159 0.675
N 0.218 0.299 0.928
V has 7 or 8 Se at 2.51–2.73 Å; N–N contacts of 1.10 Å; Se–Se contacts of 2.43–2.78 Å.
By those neighbours, the V polyhedra share corners, edges and faces with one another and form chains; no two Xe share an anion. All the bonds between cations and anions together form isolated groups and chains.

A calculation below may use another cell or other axes, or relax the structure again.

## Magnetism of VXe2Se3N, polymorph S223

These runs are our DFT code's, and start from VASP's structure. Unless another functional is named they are based on r²SCAN, with a Hubbard U where the polymorph has one.

These runs look for the magnetic ground state. They fix a Hubbard U, try several fillings of the open shells, and go on to compare spin orders where there are any to compare.

Starting structure, polymorph S223, from a relaxation in r²SCAN+rVV10 that was later run again
atoms  volume (Å³ an atom)
56     32.034

The state that goes on, after relaxation of the cell and atoms in r²SCAN+D4, polymorph S223
state    atoms  volume (Å³ an atom)  space group  E (eV)         gap (eV)  moments (μB)
start 1  56     33.449               P1           -244533.77813  0.0       V +0.85,+1.01,+0.87,+1.01,+1.01,+0.19,+1.00,+0.97 Se |m| 0.04 to 0.14

The primitive cell to which the supercells and wavevectors below refer, and its spins, polymorph S223
a =   6.7175  -0.0192  -0.0164  (Å; length 6.718)
b =   0.0423  10.6083   0.0049  (Å; length 10.608)
c =   1.6854   4.7591  26.2831  (Å; length 26.764)
element  fractional position   moment (μB)
V        0.2848 0.8035 0.3542  +0.85
V        0.0496 0.6533 0.2378  +1.01
V        0.7590 0.8034 0.3542  +0.86
V        0.0476 0.1102 0.2462  +1.01
V        0.7703 0.2605 0.3627  +1.01
V        0.2690 0.2606 0.3626  +1.00
V        0.5502 0.6529 0.2368  +0.97

The lowest order after its own relaxation in r²SCAN+D4, polymorph S223. A supercell has its own k-mesh, so this energy doesn't compare with the primitive cell's
state         atoms  volume (Å³ an atom)  space group  E (eV)       gap (eV)  moments (μB)
lowest order  112    33.372               P1           -489067.765  0.0       V |m| 0.03 to 1.09 Se |m| 0.01 to 0.13



Our DFT code, the lowest of the runs with spin–orbit coupling, polymorph S223. Fully relativistic potentials give this energy a zero of its own
Magnetization: |M| = 8.0133 μB,  M = (-0.0500, +0.4856, -7.9984) μB
E sigma→0 (E₀):  -488916.105026 eV

The calculations on polymorph S223 stopped here
The hybrid's relaxation didn't end.

### Limits

An order is the lowest only among the collinear ones that were tried, and on the one state of the open shells that they started from. Any temperature is for classical spins with fitted couplings. For an open f shell that isn't half filled, those leave out the shell's large anisotropy, and the temperature is no prediction.

## Thermal expansion and heat capacity of polymorph S223

The phonons here are calculated in the learned interatomic potential that was used for the structure search.

### Polymorph S223

The structure (P1, 56 atoms) was taken from DFT and relaxed again in the learned potential, since phonons need a structure at rest in the forces that are used. Its volume went from 32.134 to 33.684 Å³ per atom, a change of 4.8%, and the furthest that an atom moved within the cell was 0.865 Å. The conventional cell is then a = 6.801, b = 11.225 and c = 25.474 Å, with α = 78.1°, β = 84.6° and γ = 83.6°.

The force constants come from moving each of the 56 atoms of the primitive cell by ±0.02 Å along three axes, in a supercell of 1232 atoms whose shortest repeat is 37.0 Å. On a mesh of 12×8×4 wave vectors, which avoids Γ, the frequencies reach 70.67 THz and average 5.09 THz. As interpolated, the lowest is imaginary, at 0.10i THz, and the 0.20% of the modes that are imaginary or under 0.1 THz are left out of every sum.

The softest interpolated modes were calculated again in supercells that hold their wave vectors, which are given in the conventional cell's reciprocal axes.

| q | Atoms in the supercell | Lowest mode as interpolated (THz) | Calculated directly (THz) |
| --- | --- | --- | --- |
| (1/2, 0, 0) | 112 | 0.10i | 0.10i |

The harmonic modes give the following.

| T (K) | Heat capacity at a fixed cell (J/(K mol of atoms)) | Vibrational entropy (J/(K mol of atoms)) |
| --- | --- | --- |
| 50 | 13.43 | 14.76 |
| 100 | 18.54 | 25.85 |
| 150 | 21.00 | 33.89 |
| 200 | 22.23 | 40.12 |
| 250 | 22.90 | 45.16 |
| 300 | 23.30 | 49.37 |
| 350 | 23.55 | 52.99 |
| 400 | 23.73 | 56.14 |
| 450 | 23.85 | 58.95 |
| 500 | 23.95 | 61.46 |
| 600 | 24.10 | 65.85 |
| 700 | 24.22 | 69.57 |
| 800 | 24.31 | 72.81 |
| 900 | 24.39 | 75.68 |
| 1000 | 24.45 | 78.25 |

As a test, six supercells were drawn from the harmonic phonons' own distribution of displacements, with zero-point motion. This is the rms force that the harmonic constants miss in them, as a share of the whole, at the first of 100, 300 and 600 K where it passes 40%. The test's supercell is smaller than the phonons', and has harmonic constants of its own. A large share need not shift an element's mean frequency much.

| T (K) | All atoms of S223 | N | V | Se | Xe |
| --- | --- | --- | --- | --- | --- |
| 100 | 101% | 102% | 19% | 17% | 52% |

Polymorph S223's thermal expansion couldn't be calculated. To first order, warming to 300 K would strain it by 4.9% in the mean and 134.6% along one direction, and that theory is used only up to 1.7% and 3%. On the 12×8×4 mesh that gives the expansion, which can miss softer modes between its points, its lowest interpolated branch reaches 0.10i THz, and so soft a branch can make the strains from warming far too large. For these phonons DFT's structure of S223 was relaxed afresh in the learned potential, which changed it by 4.8% in volume and up to 0.86 Å in an atom's place. The phonons are those of the result, which can differ from the search's structure too. With the force constants interpolated between the supercell's own wave vectors, S223 has imaginary modes down to 0.10i THz, which are left out of any sum that meets them. At q = (1/2, 0, 0) in the conventional cell's reciprocal axes, interpolation gives 0.10i THz, and a supercell that holds that wave vector gives 0.10i THz. So the potential has a weak instability there, and values that hang on the lowest modes are unsure. The potential has no spins, so magnetic order, its heat capacity and its coupling to the lattice are left out. In S223 101% of the rms force at 100 K isn't harmonic, so its values at that temperature and above are rough. No separate long-range electric term is added to the phonons, so the splitting of longitudinal from transverse optical modes is missing at Γ and rough near it. Values above room temperature assume that the phase survives. The electrons' heat capacity is left out.

## Inelastic neutron scattering of polymorph S223

The phonons here are calculated in the learned interatomic potential that was used for the structure search.

A neutron that creates a phonon loses that phonon's energy, so the scattering at each momentum transfer Q maps the spectrum. For one mode of angular frequency ω and eigenvector e, the strength is |Σ b·exp(−Q·U·Q/2)·(Q·e)/√m|²·(n + 1)·ħ/(2ω). Σ runs over the primitive cell's N atoms, b is the natural element's coherent scattering length in pymatgen's table, U the atom's mean square displacement, m its mass and n the mode's occupation. The dynamical matrix is taken at Q with the atoms' positions in its phases, so e already holds the phase factor through which the atoms interfere. S(Q, E) is the sum of the strengths in an energy bin, averaged over the directions of Q, and divided by N and by the bin's width. Modes under 0.1 THz are left out.

### Polymorph S223

The phonons are the learned potential's, from a supercell of 1232 atoms. In each of 40 shells of Q, 0.25 1/Å thick, 100 vectors were drawn at random. The table gives S(Q, E) in thousandths of fm² per meV and atom, averaged over ranges of Q in 1/Å. Empty rows are skipped. Below the optical modes the scattering comes from few of the vectors, and is the least sure. Warming fills the low modes, but its thermal factor also weakens every one-phonon line, so the warm spectrum can lie under the cold one at high energies.

| Energy (meV) | 20 K, Q 0 to 2 | 20 K, Q 2 to 4 | 20 K, Q 4 to 6 | 20 K, Q 6 to 8 | 20 K, Q 8 to 10 | 300 K, Q 2 to 10 |
| --- | --- | --- | --- | --- | --- | --- |
| 0.0 to 2.6 | 97.1 | 404.0 | 779.0 | 918.6 | 827.4 | 721.0 |
| 2.6 to 5.2 | 74.3 | 305.9 | 613.1 | 731.2 | 595.5 | 312.5 |
| 5.2 to 7.8 | 48.4 | 232.1 | 387.4 | 415.1 | 353.9 | 162.4 |
| 7.8 to 10.4 | 29.5 | 155.8 | 262.9 | 307.9 | 295.4 | 147.3 |
| 10.4 to 13.0 | 2.8 | 20.6 | 53.1 | 95.8 | 142.0 | 87.0 |
| 13.0 to 15.6 | 2.3 | 16.8 | 44.2 | 80.8 | 124.3 | 66.7 |
| 15.6 to 18.2 | 2.5 | 19.0 | 47.8 | 88.2 | 130.1 | 66.3 |
| 18.2 to 20.8 | 2.3 | 18.2 | 45.8 | 84.7 | 126.4 | 58.7 |
| 20.8 to 23.4 | 2.0 | 12.8 | 33.2 | 60.6 | 98.2 | 41.9 |
| 23.4 to 26.0 | 1.2 | 5.4 | 13.8 | 27.4 | 41.8 | 17.6 |
| 26.0 to 28.6 | 0.3 | 1.6 | 4.4 | 8.2 | 12.4 | 4.0 |
| 28.6 to 31.2 | 0.3 | 1.7 | 4.7 | 8.8 | 12.3 | 4.3 |
| 31.2 to 33.8 | 0.3 | 1.7 | 4.6 | 8.6 | 13.1 | 4.3 |
| 33.8 to 36.4 | 0.3 | 1.5 | 4.1 | 7.5 | 10.5 | 3.5 |
| 36.4 to 39.0 | 0.5 | 2.8 | 8.2 | 13.7 | 21.2 | 6.6 |
| 39.0 to 41.6 | 0.5 | 1.9 | 6.3 | 10.3 | 14.9 | 4.6 |
| 41.6 to 44.2 | 0.2 | 0.9 | 2.5 | 4.8 | 6.9 | 2.1 |
| 291.0 to 293.6 | 0.3 | 3.9 | 4.7 | 2.2 | 2.0 | 0.0 |

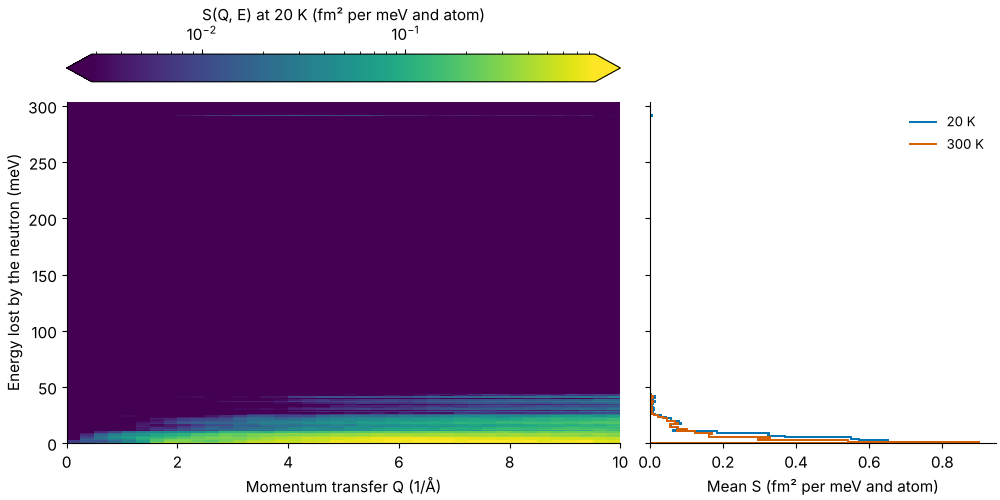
The coherent one-phonon scattering by a powder of S223 at 20 K (left, on a logarithmic scale), and its mean over Q from 2 to 10 1/Å at two temperatures (right). The speckle comes from sampling 100 vectors in each shell of Q.

These are the peaks of the mean spectrum at 20 K. A peak is a bin, 1.30 meV wide, that stands over three combined standard errors above the dip between it and any higher one. The search starts after the first bin that lies wholly above 0.1 THz, and at most the ten highest are listed. The spectrum is highest at 1.9 meV, with S = 0.6504 ±0.0073, but that bin doesn't pass this test, so the table omits it.

| Energy (meV) | THz | S (fm² per meV and atom) | Standard error of S over ten batches of directions |
| --- | --- | --- | --- |
| 12.3 | 2.98 | 0.0920 | ±0.0012 |
| 17.5 | 4.24 | 0.0843 | ±0.0010 |
| 27.9 | 6.75 | 0.0088 | ±0.0002 |
| 30.5 | 7.38 | 0.0104 | ±0.0002 |
| 37.0 | 8.95 | 0.0143 | ±0.0003 |
| 40.9 | 9.89 | 0.0144 | ±0.0005 |
| 291.6 | 70.51 | 0.0064 | ±0.0001 |

### Limits

As a test, six supercells were drawn from the harmonic phonons' own distribution of displacements, with zero-point motion. This is the rms force that the harmonic constants miss in them, as a share of the whole, at the first of 100, 300 and 600 K where it passes 40%. The test's supercell is smaller than the phonons', and has harmonic constants of its own. A large share need not shift an element's mean frequency much.

| T (K) | All atoms of S223 | N | V | Se | Xe |
| --- | --- | --- | --- | --- | --- |
| 100 | 101% | 102% | 19% | 17% | 52% |

The bars cover the sampling alone. Incoherent scattering, absorption, scattering by several phonons and the modes' widths are left out, as is which Q and E an instrument can reach. For these phonons DFT's structure of S223 was relaxed afresh in the learned potential, which changed it by 4.8% in volume and up to 0.86 Å in an atom's place. The phonons are those of the result, which can differ from the search's structure too. With the force constants interpolated between the supercell's own wave vectors, S223 has imaginary modes down to 0.10i THz, which are left out of any sum that meets them. At q = (1/2, 0, 0) in the conventional cell's reciprocal axes, interpolation gives 0.10i THz, and a supercell that holds that wave vector gives 0.10i THz. So the potential has a weak instability there, and values that hang on the lowest modes are unsure. In S223 101% of the rms force at 100 K isn't harmonic, so its values at that temperature and above are rough. No separate long-range electric term is added to the phonons, so the splitting of longitudinal from transverse optical modes is missing at Γ and rough near it. The potential has no spins, and magnetic scattering is left out.

## Local structure and the atoms' vibrations of polymorph S223

The phonons here are calculated in the learned interatomic potential that was used for the structure search.

Total scattering and X-ray absorption fine structure see distances between atoms, blurred by vibration. Neighbours tend to move together, so the blur is less than their separate motions would give. For two atoms joined by the unit vector d, the mean square relative displacement is σ² = d·U₁·d + d·U₂·d − 2⟨(d·u₁)(d·u₂)⟩, where U is an atom's own mean square displacement and the last term is summed over all the phonons with their phases.

### Polymorph S223

The phonons are the learned potential's, from a supercell of 1232 atoms and a mesh of 12×8×4 wave vectors. Distances are those of its static structure, with no thermal expansion.

#### Near contacts

Each row is a set of contacts that symmetry makes equal, in the first shell of its two elements. Two elements are listed if their shortest distance is within 1.25 times the larger of their nearest-neighbour distances. A shell ends at the widest gap in their distances that begins within 1.35 times the shortest. σ² is in Å². The last column is the share of the two atoms' separate motion at 300 K that their moving together removes.

| Pair | Length (Å) | In the primitive cell | σ² at 20 K | σ² at 100 K | σ² at 200 K | σ² at 300 K | σ² at 450 K | σ² at 600 K | Correlation |
| --- | --- | --- | --- | --- | --- | --- | --- | --- | --- |
| N–N | 1.098 | 1 | 0.0010 | 0.0010 | 0.0010 | 0.0010 | 0.0010 | 0.0010 | 100% |
| N–N | 1.098 | 1 | 0.0010 | 0.0010 | 0.0010 | 0.0010 | 0.0010 | 0.0010 | 100% |
| N–N | 1.098 | 1 | 0.0010 | 0.0010 | 0.0010 | 0.0010 | 0.0010 | 0.0010 | 100% |
| N–N | 1.098 | 1 | 0.0010 | 0.0010 | 0.0010 | 0.0010 | 0.0010 | 0.0010 | 100% |
| Xe–N | 3.752 | 1 | 0.0214 | 0.0513 | 0.0980 | 0.1457 | 0.2177 | 0.2899 | 66% |
| Xe–N | 3.797 | 1 | 0.0269 | 0.0775 | 0.1504 | 0.2242 | 0.3355 | 0.4469 | 70% |
| Xe–N | 3.817 | 1 | 0.0246 | 0.0653 | 0.1260 | 0.1877 | 0.2806 | 0.3738 | 70% |
| Xe–N | 3.821 | 1 | 0.0277 | 0.0806 | 0.1564 | 0.2333 | 0.3491 | 0.4651 | 45% |
| Xe–N | 3.833 | 1 | 0.0237 | 0.0640 | 0.1236 | 0.1842 | 0.2755 | 0.3669 | 60% |
| Xe–N | 3.860 | 1 | 0.0225 | 0.0644 | 0.1249 | 0.1862 | 0.2785 | 0.3710 | 60% |
| Xe–N | 3.876 | 1 | 0.0282 | 0.0810 | 0.1573 | 0.2347 | 0.3512 | 0.4678 | 53% |
| Xe–N | 3.876 | 1 | 0.0275 | 0.0775 | 0.1504 | 0.2243 | 0.3356 | 0.4470 | 44% |
| Xe–N | 3.877 | 1 | 0.0253 | 0.0686 | 0.1324 | 0.1973 | 0.2951 | 0.3931 | 49% |
| Xe–N | 3.884 | 1 | 0.0329 | 0.1039 | 0.2031 | 0.3033 | 0.4540 | 0.6050 | 33% |
| Xe–N | 3.888 | 1 | 0.0405 | 0.1410 | 0.2773 | 0.4147 | 0.6212 | 0.8278 | 33% |
| Xe–N | 3.892 | 1 | 0.0239 | 0.0706 | 0.1372 | 0.2047 | 0.3062 | 0.4079 | 52% |
| Xe–N | 3.921 | 1 | 0.0311 | 0.0956 | 0.1864 | 0.2783 | 0.4166 | 0.5550 | 53% |
| Xe–N | 3.924 | 1 | 0.0557 | 0.2151 | 0.4254 | 0.6368 | 0.9543 | 1.2720 | 60% |
| Xe–N | 3.926 | 1 | 0.0252 | 0.0797 | 0.1558 | 0.2326 | 0.3482 | 0.4639 | 31% |
| Xe–N | 3.930 | 1 | 0.0353 | 0.1129 | 0.2211 | 0.3303 | 0.4945 | 0.6589 | 47% |
| Xe–N | 3.935 | 1 | 0.0317 | 0.0998 | 0.1952 | 0.2915 | 0.4364 | 0.5815 | 53% |
| Xe–N | 3.965 | 1 | 0.0394 | 0.1330 | 0.2614 | 0.3908 | 0.5853 | 0.7800 | 55% |
| Xe–N | 3.966 | 1 | 0.0292 | 0.0894 | 0.1743 | 0.2601 | 0.3893 | 0.5187 | 43% |
| Xe–N | 3.970 | 1 | 0.0280 | 0.0881 | 0.1722 | 0.2572 | 0.3850 | 0.5129 | 27% |
| Xe–N | 3.972 | 1 | 0.0344 | 0.1132 | 0.2221 | 0.3319 | 0.4970 | 0.6623 | 34% |
| Xe–N | 3.998 | 1 | 0.0328 | 0.1125 | 0.2209 | 0.3302 | 0.4946 | 0.6591 | 29% |
| Xe–N | 4.013 | 1 | 0.0372 | 0.1264 | 0.2482 | 0.3710 | 0.5556 | 0.7403 | 30% |
| Xe–N | 4.013 | 1 | 0.0458 | 0.1672 | 0.3298 | 0.4935 | 0.7394 | 0.9854 | 37% |
| Xe–N | 4.020 | 1 | 0.0281 | 0.0986 | 0.1939 | 0.2900 | 0.4343 | 0.5787 | 47% |
| Xe–N | 4.033 | 1 | 0.0413 | 0.1420 | 0.2794 | 0.4178 | 0.6258 | 0.8341 | 37% |
| Xe–N | 4.055 | 1 | 0.0711 | 0.2934 | 0.5823 | 0.8721 | 1.3073 | 1.7427 | 31% |
| Xe–N | 4.061 | 1 | 0.0276 | 0.0828 | 0.1612 | 0.2406 | 0.3601 | 0.4797 | 45% |
| Xe–N | 4.074 | 1 | 0.0423 | 0.1495 | 0.2945 | 0.4404 | 0.6598 | 0.8793 | 30% |
| Xe–N | 4.086 | 1 | 0.0454 | 0.1703 | 0.3361 | 0.5029 | 0.7535 | 1.0042 | 22% |
| Xe–N | 4.086 | 1 | 0.0419 | 0.1437 | 0.2826 | 0.4226 | 0.6330 | 0.8435 | 20% |
| Xe–N | 4.091 | 1 | 0.0358 | 0.1291 | 0.2544 | 0.3805 | 0.5700 | 0.7597 | 37% |
| Xe–N | 4.093 | 1 | 0.0497 | 0.1812 | 0.3577 | 0.5352 | 0.8019 | 1.0688 | 40% |
| Xe–N | 4.099 | 1 | 0.0580 | 0.2308 | 0.4571 | 0.6843 | 1.0256 | 1.3671 | 18% |
| Xe–N | 4.116 | 1 | 0.0315 | 0.1146 | 0.2261 | 0.3382 | 0.5066 | 0.6751 | 20% |
| Xe–N | 4.137 | 1 | 0.0360 | 0.1325 | 0.2613 | 0.3909 | 0.5857 | 0.7805 | 18% |
| Xe–N | 4.145 | 1 | 0.0620 | 0.2505 | 0.4965 | 0.7435 | 1.1143 | 1.4854 | −4% |
| Xe–N | 4.152 | 1 | 0.0424 | 0.1602 | 0.3166 | 0.4738 | 0.7099 | 0.9461 | 34% |
| Xe–N | 4.154 | 1 | 0.0474 | 0.1811 | 0.3579 | 0.5357 | 0.8028 | 1.0700 | 23% |
| Xe–N | 4.174 | 1 | 0.0475 | 0.1829 | 0.3614 | 0.5409 | 0.8106 | 1.0804 | 20% |
| Xe–N | 4.175 | 1 | 0.0365 | 0.1263 | 0.2483 | 0.3712 | 0.5559 | 0.7408 | 37% |
| Xe–N | 4.181 | 1 | 0.0390 | 0.1384 | 0.2723 | 0.4072 | 0.6099 | 0.8129 | 21% |
| Xe–N | 4.214 | 1 | 0.0570 | 0.2253 | 0.4462 | 0.6681 | 1.0013 | 1.3346 | 27% |
| Xe–N | 4.220 | 1 | 0.0468 | 0.1701 | 0.3356 | 0.5021 | 0.7523 | 1.0026 | 29% |
| Xe–N | 4.229 | 1 | 0.0446 | 0.1808 | 0.3586 | 0.5369 | 0.8047 | 1.0727 | 9% |
| Xe–N | 4.232 | 1 | 0.0480 | 0.1821 | 0.3599 | 0.5387 | 0.8073 | 1.0760 | 8% |
| Xe–N | 4.246 | 1 | 0.0467 | 0.1726 | 0.3407 | 0.5098 | 0.7638 | 1.0180 | 16% |
| Xe–N | 4.272 | 1 | 0.0484 | 0.1832 | 0.3620 | 0.5417 | 0.8117 | 1.0818 | 23% |
| Xe–N | 4.285 | 1 | 0.0507 | 0.2082 | 0.4131 | 0.6186 | 0.9272 | 1.2360 | 16% |
| Xe–N | 4.326 | 1 | 0.0469 | 0.1904 | 0.3777 | 0.5656 | 0.8477 | 1.1299 | 19% |
| Xe–N | 4.350 | 1 | 0.0495 | 0.1839 | 0.3632 | 0.5435 | 0.8145 | 1.0855 | 11% |
| Xe–N | 4.366 | 1 | 0.0628 | 0.2631 | 0.5225 | 0.7827 | 1.1733 | 1.5641 | 1% |
| Xe–N | 4.383 | 1 | 0.0584 | 0.2313 | 0.4582 | 0.6860 | 1.0282 | 1.3705 | 1% |
| Xe–N | 4.383 | 1 | 0.0532 | 0.2211 | 0.4390 | 0.6576 | 0.9857 | 1.3140 | 1% |
| Xe–N | 4.450 | 1 | 0.0581 | 0.2358 | 0.4676 | 0.7002 | 1.0496 | 1.3991 | 6% |
| Xe–N | 4.456 | 1 | 0.1184 | 0.5339 | 1.0636 | 1.5942 | 2.3905 | 3.1870 | 2% |
| V–Se | 2.479 | 1 | 0.0024 | 0.0028 | 0.0041 | 0.0056 | 0.0081 | 0.0106 | 85% |
| V–Se | 2.479 | 1 | 0.0023 | 0.0027 | 0.0039 | 0.0054 | 0.0077 | 0.0101 | 85% |
| V–Se | 2.507 | 1 | 0.0024 | 0.0029 | 0.0042 | 0.0058 | 0.0083 | 0.0109 | 84% |
| V–Se | 2.508 | 1 | 0.0024 | 0.0029 | 0.0043 | 0.0060 | 0.0087 | 0.0114 | 85% |
| V–Se | 2.509 | 1 | 0.0021 | 0.0023 | 0.0032 | 0.0043 | 0.0060 | 0.0079 | 85% |
| V–Se | 2.509 | 1 | 0.0024 | 0.0030 | 0.0044 | 0.0060 | 0.0087 | 0.0114 | 83% |
| V–Se | 2.512 | 1 | 0.0021 | 0.0023 | 0.0032 | 0.0043 | 0.0061 | 0.0080 | 84% |
| V–Se | 2.518 | 1 | 0.0025 | 0.0031 | 0.0046 | 0.0063 | 0.0091 | 0.0120 | 85% |
| V–Se | 2.521 | 1 | 0.0022 | 0.0025 | 0.0034 | 0.0046 | 0.0066 | 0.0086 | 84% |
| V–Se | 2.522 | 1 | 0.0022 | 0.0025 | 0.0035 | 0.0048 | 0.0068 | 0.0089 | 84% |
| V–Se | 2.526 | 1 | 0.0022 | 0.0025 | 0.0035 | 0.0047 | 0.0067 | 0.0088 | 85% |
| V–Se | 2.528 | 1 | 0.0022 | 0.0025 | 0.0036 | 0.0048 | 0.0069 | 0.0090 | 84% |
| V–Se | 2.530 | 1 | 0.0024 | 0.0028 | 0.0040 | 0.0055 | 0.0079 | 0.0104 | 85% |
| V–Se | 2.537 | 1 | 0.0023 | 0.0027 | 0.0038 | 0.0053 | 0.0075 | 0.0099 | 86% |
| V–Se | 2.538 | 1 | 0.0024 | 0.0029 | 0.0042 | 0.0057 | 0.0082 | 0.0108 | 84% |
| V–Se | 2.538 | 1 | 0.0022 | 0.0025 | 0.0035 | 0.0047 | 0.0068 | 0.0088 | 85% |
| V–Se | 2.538 | 1 | 0.0022 | 0.0025 | 0.0035 | 0.0047 | 0.0067 | 0.0088 | 85% |
| V–Se | 2.542 | 1 | 0.0024 | 0.0028 | 0.0039 | 0.0054 | 0.0078 | 0.0102 | 86% |
| V–Se | 2.548 | 1 | 0.0023 | 0.0027 | 0.0040 | 0.0054 | 0.0078 | 0.0102 | 81% |
| V–Se | 2.549 | 1 | 0.0023 | 0.0028 | 0.0040 | 0.0056 | 0.0080 | 0.0105 | 82% |
| V–Se | 2.550 | 1 | 0.0023 | 0.0027 | 0.0039 | 0.0054 | 0.0077 | 0.0102 | 81% |
| V–Se | 2.551 | 1 | 0.0022 | 0.0024 | 0.0033 | 0.0044 | 0.0063 | 0.0082 | 86% |
| V–Se | 2.551 | 1 | 0.0024 | 0.0028 | 0.0041 | 0.0057 | 0.0082 | 0.0108 | 82% |
| V–Se | 2.553 | 1 | 0.0021 | 0.0024 | 0.0032 | 0.0044 | 0.0062 | 0.0081 | 86% |
| V–Se | 2.554 | 1 | 0.0024 | 0.0028 | 0.0041 | 0.0056 | 0.0081 | 0.0106 | 85% |
| V–Se | 2.554 | 1 | 0.0026 | 0.0033 | 0.0051 | 0.0071 | 0.0103 | 0.0136 | 82% |
| V–Se | 2.555 | 1 | 0.0024 | 0.0029 | 0.0042 | 0.0058 | 0.0083 | 0.0109 | 82% |
| V–Se | 2.555 | 1 | 0.0024 | 0.0028 | 0.0041 | 0.0057 | 0.0082 | 0.0108 | 82% |
| V–Se | 2.555 | 1 | 0.0023 | 0.0027 | 0.0040 | 0.0055 | 0.0078 | 0.0103 | 83% |
| V–Se | 2.558 | 1 | 0.0022 | 0.0025 | 0.0034 | 0.0046 | 0.0065 | 0.0086 | 85% |
| V–Se | 2.559 | 1 | 0.0023 | 0.0028 | 0.0040 | 0.0055 | 0.0079 | 0.0104 | 83% |
| V–Se | 2.560 | 1 | 0.0022 | 0.0025 | 0.0034 | 0.0046 | 0.0065 | 0.0085 | 85% |
| V–Se | 2.561 | 1 | 0.0027 | 0.0034 | 0.0051 | 0.0072 | 0.0104 | 0.0137 | 82% |
| V–Se | 2.562 | 1 | 0.0025 | 0.0029 | 0.0043 | 0.0059 | 0.0085 | 0.0112 | 84% |
| V–Se | 2.566 | 1 | 0.0024 | 0.0028 | 0.0041 | 0.0057 | 0.0082 | 0.0107 | 82% |
| V–Se | 2.566 | 1 | 0.0024 | 0.0028 | 0.0041 | 0.0057 | 0.0082 | 0.0107 | 82% |
| V–Se | 2.570 | 1 | 0.0024 | 0.0030 | 0.0045 | 0.0062 | 0.0089 | 0.0118 | 79% |
| V–Se | 2.576 | 1 | 0.0022 | 0.0025 | 0.0035 | 0.0048 | 0.0068 | 0.0089 | 81% |
| V–Se | 2.576 | 1 | 0.0022 | 0.0025 | 0.0035 | 0.0048 | 0.0068 | 0.0089 | 81% |
| V–Se | 2.578 | 1 | 0.0025 | 0.0030 | 0.0045 | 0.0062 | 0.0090 | 0.0118 | 79% |
| V–Se | 2.579 | 1 | 0.0022 | 0.0025 | 0.0035 | 0.0048 | 0.0068 | 0.0089 | 81% |
| V–Se | 2.579 | 1 | 0.0022 | 0.0025 | 0.0035 | 0.0048 | 0.0068 | 0.0089 | 81% |
| V–Se | 2.583 | 1 | 0.0024 | 0.0029 | 0.0043 | 0.0060 | 0.0086 | 0.0113 | 81% |
| V–Se | 2.583 | 1 | 0.0025 | 0.0031 | 0.0047 | 0.0065 | 0.0094 | 0.0123 | 78% |
| V–Se | 2.584 | 1 | 0.0025 | 0.0030 | 0.0044 | 0.0062 | 0.0089 | 0.0117 | 84% |
| V–Se | 2.585 | 1 | 0.0025 | 0.0031 | 0.0047 | 0.0066 | 0.0095 | 0.0125 | 78% |
| V–Se | 2.586 | 1 | 0.0025 | 0.0030 | 0.0045 | 0.0062 | 0.0090 | 0.0118 | 81% |
| V–Se | 2.586 | 1 | 0.0024 | 0.0029 | 0.0043 | 0.0060 | 0.0086 | 0.0113 | 80% |
| V–Se | 2.590 | 1 | 0.0026 | 0.0031 | 0.0046 | 0.0063 | 0.0092 | 0.0120 | 84% |
| V–Se | 2.592 | 1 | 0.0025 | 0.0030 | 0.0045 | 0.0062 | 0.0090 | 0.0118 | 81% |
| V–Se | 2.592 | 1 | 0.0025 | 0.0030 | 0.0044 | 0.0060 | 0.0087 | 0.0114 | 79% |
| V–Se | 2.594 | 1 | 0.0025 | 0.0031 | 0.0046 | 0.0064 | 0.0092 | 0.0121 | 81% |
| V–Se | 2.629 | 1 | 0.0023 | 0.0028 | 0.0040 | 0.0055 | 0.0079 | 0.0103 | 80% |
| V–Se | 2.633 | 1 | 0.0024 | 0.0029 | 0.0042 | 0.0058 | 0.0083 | 0.0109 | 79% |
| V–Se | 2.637 | 1 | 0.0023 | 0.0026 | 0.0037 | 0.0050 | 0.0072 | 0.0095 | 79% |
| V–Se | 2.639 | 1 | 0.0023 | 0.0026 | 0.0037 | 0.0051 | 0.0073 | 0.0095 | 78% |
| V–Se | 2.640 | 1 | 0.0023 | 0.0026 | 0.0037 | 0.0051 | 0.0073 | 0.0096 | 79% |
| V–Se | 2.640 | 1 | 0.0024 | 0.0030 | 0.0044 | 0.0060 | 0.0087 | 0.0115 | 79% |
| V–Se | 2.641 | 1 | 0.0024 | 0.0028 | 0.0041 | 0.0057 | 0.0082 | 0.0107 | 79% |
| V–Se | 2.644 | 1 | 0.0023 | 0.0026 | 0.0038 | 0.0052 | 0.0074 | 0.0097 | 79% |
| Se–Se | 2.279 | 1 | 0.0013 | 0.0014 | 0.0017 | 0.0022 | 0.0030 | 0.0038 | 94% |
| Se–Se | 2.280 | 1 | 0.0013 | 0.0014 | 0.0017 | 0.0022 | 0.0030 | 0.0038 | 94% |
| Se–Se | 2.291 | 1 | 0.0014 | 0.0014 | 0.0017 | 0.0022 | 0.0031 | 0.0040 | 94% |
| Se–Se | 2.291 | 1 | 0.0014 | 0.0014 | 0.0017 | 0.0022 | 0.0031 | 0.0040 | 94% |
| Se–Se | 2.336 | 1 | 0.0016 | 0.0018 | 0.0024 | 0.0032 | 0.0046 | 0.0060 | 93% |
| Se–Se | 2.341 | 1 | 0.0017 | 0.0019 | 0.0026 | 0.0034 | 0.0049 | 0.0064 | 93% |
| Se–Se | 2.406 | 1 | 0.0022 | 0.0031 | 0.0049 | 0.0069 | 0.0101 | 0.0134 | 89% |
| Se–Se | 2.406 | 1 | 0.0023 | 0.0033 | 0.0054 | 0.0077 | 0.0112 | 0.0149 | 89% |
| Se–Xe | 3.927 | 1 | 0.0069 | 0.0219 | 0.0426 | 0.0636 | 0.0951 | 0.1267 | 41% |
| Se–Xe | 3.945 | 1 | 0.0068 | 0.0202 | 0.0391 | 0.0584 | 0.0873 | 0.1163 | 42% |
| Se–Xe | 3.975 | 1 | 0.0073 | 0.0232 | 0.0452 | 0.0675 | 0.1010 | 0.1346 | 35% |
| Se–Xe | 3.979 | 1 | 0.0069 | 0.0222 | 0.0432 | 0.0644 | 0.0964 | 0.1284 | 30% |
| Se–Xe | 4.052 | 1 | 0.0084 | 0.0287 | 0.0563 | 0.0841 | 0.1259 | 0.1678 | 30% |
| Se–Xe | 4.063 | 1 | 0.0071 | 0.0230 | 0.0449 | 0.0670 | 0.1003 | 0.1337 | 27% |
| Se–Xe | 4.071 | 1 | 0.0086 | 0.0292 | 0.0572 | 0.0855 | 0.1280 | 0.1705 | 32% |
| Se–Xe | 4.075 | 1 | 0.0081 | 0.0271 | 0.0531 | 0.0793 | 0.1187 | 0.1582 | 33% |
| Se–Xe | 4.078 | 1 | 0.0076 | 0.0261 | 0.0510 | 0.0761 | 0.1140 | 0.1519 | 24% |
| Se–Xe | 4.086 | 1 | 0.0093 | 0.0342 | 0.0672 | 0.1004 | 0.1504 | 0.2005 | 20% |
| Se–Xe | 4.101 | 1 | 0.0098 | 0.0367 | 0.0723 | 0.1081 | 0.1619 | 0.2158 | 23% |
| Se–Xe | 4.102 | 1 | 0.0093 | 0.0339 | 0.0666 | 0.0995 | 0.1491 | 0.1986 | 23% |
| Se–Xe | 4.119 | 1 | 0.0077 | 0.0249 | 0.0486 | 0.0726 | 0.1087 | 0.1449 | 26% |
| Se–Xe | 4.146 | 1 | 0.0085 | 0.0287 | 0.0563 | 0.0841 | 0.1259 | 0.1678 | 23% |
| Se–Xe | 4.146 | 1 | 0.0082 | 0.0273 | 0.0534 | 0.0797 | 0.1194 | 0.1591 | 26% |
| Se–Xe | 4.152 | 1 | 0.0092 | 0.0332 | 0.0653 | 0.0976 | 0.1461 | 0.1948 | 19% |
| Se–Xe | 4.154 | 1 | 0.0102 | 0.0377 | 0.0742 | 0.1109 | 0.1662 | 0.2215 | 20% |
| Se–Xe | 4.166 | 1 | 0.0136 | 0.0548 | 0.1084 | 0.1622 | 0.2431 | 0.3240 | 25% |
| Se–Xe | 4.199 | 1 | 0.0086 | 0.0302 | 0.0593 | 0.0887 | 0.1328 | 0.1769 | 19% |
| Se–Xe | 4.202 | 1 | 0.0090 | 0.0318 | 0.0624 | 0.0933 | 0.1397 | 0.1862 | 19% |
| Se–Xe | 4.207 | 1 | 0.0137 | 0.0558 | 0.1104 | 0.1653 | 0.2477 | 0.3301 | 11% |
| Se–Xe | 4.212 | 1 | 0.0089 | 0.0306 | 0.0600 | 0.0896 | 0.1342 | 0.1788 | 20% |
| Se–Xe | 4.214 | 1 | 0.0120 | 0.0460 | 0.0909 | 0.1360 | 0.2038 | 0.2716 | 27% |
| Se–Xe | 4.250 | 1 | 0.0114 | 0.0425 | 0.0838 | 0.1253 | 0.1877 | 0.2502 | 22% |
| Se–Xe | 4.259 | 1 | 0.0142 | 0.0574 | 0.1136 | 0.1701 | 0.2550 | 0.3399 | 16% |
| Se–Xe | 4.289 | 1 | 0.0146 | 0.0588 | 0.1163 | 0.1741 | 0.2610 | 0.3479 | 14% |
| Se–Xe | 4.290 | 1 | 0.0151 | 0.0615 | 0.1218 | 0.1823 | 0.2732 | 0.3642 | 12% |
| Se–Xe | 4.471 | 1 | 0.0209 | 0.0896 | 0.1781 | 0.2668 | 0.4000 | 0.5332 | 0% |
| Se–Xe | 4.638 | 1 | 0.0126 | 0.0485 | 0.0958 | 0.1434 | 0.2148 | 0.2863 | 3% |
| Se–Xe | 4.741 | 1 | 0.0259 | 0.1145 | 0.2277 | 0.3413 | 0.5117 | 0.6821 | −2% |
| Se–Xe | 4.793 | 1 | 0.0136 | 0.0535 | 0.1059 | 0.1585 | 0.2376 | 0.3167 | 5% |
| Se–Xe | 4.805 | 1 | 0.0279 | 0.1257 | 0.2502 | 0.3749 | 0.5622 | 0.7495 | 1% |
| Se–Xe | 4.899 | 1 | 0.0174 | 0.0723 | 0.1433 | 0.2147 | 0.3218 | 0.4289 | −1% |
| Se–Xe | 5.013 | 1 | 0.0127 | 0.0489 | 0.0966 | 0.1446 | 0.2166 | 0.2887 | 5% |
| Se–Xe | 5.039 | 1 | 0.0172 | 0.0729 | 0.1447 | 0.2167 | 0.3249 | 0.4331 | 2% |
| Xe–Xe | 4.060 | 1 | 0.0068 | 0.0213 | 0.0418 | 0.0624 | 0.0934 | 0.1245 | 70% |
| Xe–Xe | 4.077 | 1 | 0.0073 | 0.0239 | 0.0469 | 0.0702 | 0.1051 | 0.1400 | 76% |
| Xe–Xe | 4.116 | 1 | 0.0078 | 0.0260 | 0.0511 | 0.0764 | 0.1144 | 0.1524 | 73% |
| Xe–Xe | 4.126 | 1 | 0.0086 | 0.0301 | 0.0593 | 0.0887 | 0.1329 | 0.1771 | 83% |
| Xe–Xe | 4.127 | 1 | 0.0080 | 0.0271 | 0.0532 | 0.0795 | 0.1191 | 0.1588 | 70% |
| Xe–Xe | 4.128 | 1 | 0.0076 | 0.0254 | 0.0498 | 0.0745 | 0.1115 | 0.1486 | 67% |
| Xe–Xe | 4.152 | 1 | 0.0087 | 0.0307 | 0.0604 | 0.0903 | 0.1353 | 0.1804 | 75% |
| Xe–Xe | 4.154 | 1 | 0.0088 | 0.0310 | 0.0611 | 0.0914 | 0.1370 | 0.1826 | 76% |
| Xe–Xe | 4.181 | 1 | 0.0096 | 0.0349 | 0.0688 | 0.1030 | 0.1544 | 0.2057 | 79% |
| Xe–Xe | 4.182 | 1 | 0.0094 | 0.0337 | 0.0666 | 0.0996 | 0.1492 | 0.1988 | 73% |
| Xe–Xe | 4.187 | 1 | 0.0093 | 0.0333 | 0.0656 | 0.0982 | 0.1471 | 0.1960 | 68% |
| Xe–Xe | 4.192 | 1 | 0.0091 | 0.0326 | 0.0643 | 0.0962 | 0.1442 | 0.1921 | 64% |
| Xe–Xe | 4.195 | 1 | 0.0106 | 0.0398 | 0.0787 | 0.1178 | 0.1766 | 0.2353 | 79% |
| Xe–Xe | 4.207 | 1 | 0.0092 | 0.0331 | 0.0652 | 0.0975 | 0.1461 | 0.1948 | 60% |
| Xe–Xe | 4.213 | 1 | 0.0108 | 0.0406 | 0.0803 | 0.1202 | 0.1802 | 0.2401 | 75% |
| Xe–Xe | 4.225 | 1 | 0.0095 | 0.0346 | 0.0682 | 0.1021 | 0.1530 | 0.2039 | 60% |
| Xe–Xe | 4.231 | 1 | 0.0102 | 0.0375 | 0.0742 | 0.1110 | 0.1663 | 0.2216 | 67% |
| Xe–Xe | 4.232 | 1 | 0.0106 | 0.0399 | 0.0788 | 0.1180 | 0.1769 | 0.2357 | 67% |
| Xe–Xe | 4.233 | 1 | 0.0105 | 0.0394 | 0.0779 | 0.1167 | 0.1748 | 0.2330 | 71% |
| Xe–Xe | 4.248 | 1 | 0.0109 | 0.0413 | 0.0816 | 0.1221 | 0.1830 | 0.2439 | 70% |
| Xe–Xe | 4.256 | 1 | 0.0104 | 0.0391 | 0.0773 | 0.1156 | 0.1733 | 0.2309 | 54% |
| Xe–Xe | 4.256 | 1 | 0.0111 | 0.0421 | 0.0832 | 0.1246 | 0.1867 | 0.2488 | 53% |
| Xe–Xe | 4.275 | 1 | 0.0114 | 0.0438 | 0.0866 | 0.1296 | 0.1943 | 0.2589 | 50% |
| Xe–Xe | 4.278 | 1 | 0.0103 | 0.0381 | 0.0753 | 0.1127 | 0.1688 | 0.2250 | 48% |
| Xe–Xe | 4.283 | 1 | 0.0118 | 0.0455 | 0.0901 | 0.1349 | 0.2021 | 0.2694 | 64% |
| Xe–Xe | 4.302 | 1 | 0.0112 | 0.0428 | 0.0846 | 0.1266 | 0.1898 | 0.2530 | 42% |
| Xe–Xe | 4.304 | 1 | 0.0139 | 0.0560 | 0.1111 | 0.1663 | 0.2493 | 0.3324 | 62% |
| Xe–Xe | 4.305 | 1 | 0.0133 | 0.0529 | 0.1049 | 0.1570 | 0.2354 | 0.3138 | 71% |
| Xe–Xe | 4.306 | 1 | 0.0121 | 0.0472 | 0.0934 | 0.1398 | 0.2096 | 0.2794 | 53% |
| Xe–Xe | 4.311 | 1 | 0.0127 | 0.0498 | 0.0986 | 0.1476 | 0.2213 | 0.2950 | 59% |
| Xe–Xe | 4.318 | 1 | 0.0139 | 0.0557 | 0.1105 | 0.1655 | 0.2481 | 0.3307 | 68% |
| Xe–Xe | 4.319 | 1 | 0.0128 | 0.0505 | 0.1001 | 0.1498 | 0.2246 | 0.2994 | 43% |
| Xe–Xe | 4.322 | 1 | 0.0136 | 0.0543 | 0.1077 | 0.1613 | 0.2418 | 0.3223 | 62% |
| Xe–Xe | 4.324 | 1 | 0.0122 | 0.0474 | 0.0939 | 0.1406 | 0.2107 | 0.2809 | 47% |
| Xe–Xe | 4.326 | 1 | 0.0153 | 0.0629 | 0.1249 | 0.1871 | 0.2805 | 0.3739 | 77% |
| Xe–Xe | 4.339 | 1 | 0.0140 | 0.0565 | 0.1121 | 0.1679 | 0.2516 | 0.3354 | 45% |
| Xe–Xe | 4.340 | 1 | 0.0115 | 0.0440 | 0.0871 | 0.1303 | 0.1953 | 0.2604 | 41% |
| Xe–Xe | 4.342 | 1 | 0.0147 | 0.0598 | 0.1187 | 0.1778 | 0.2665 | 0.3552 | 60% |
| Xe–Xe | 4.344 | 1 | 0.0152 | 0.0626 | 0.1242 | 0.1860 | 0.2789 | 0.3718 | 63% |
| Xe–Xe | 4.385 | 1 | 0.0156 | 0.0642 | 0.1274 | 0.1908 | 0.2861 | 0.3814 | 51% |
| Xe–Xe | 4.406 | 1 | 0.0168 | 0.0704 | 0.1398 | 0.2094 | 0.3140 | 0.4186 | 44% |
| Xe–Xe | 4.435 | 1 | 0.0217 | 0.0947 | 0.1884 | 0.2823 | 0.4233 | 0.5643 | 63% |
| Xe–Xe | 4.441 | 1 | 0.0189 | 0.0807 | 0.1605 | 0.2404 | 0.3605 | 0.4806 | 47% |
| Xe–Xe | 4.459 | 1 | 0.0177 | 0.0747 | 0.1486 | 0.2226 | 0.3337 | 0.4449 | 46% |
| Xe–Xe | 4.545 | 1 | 0.0216 | 0.0944 | 0.1879 | 0.2816 | 0.4222 | 0.5628 | 14% |
| Xe–Xe | 4.548 | 1 | 0.0240 | 0.1063 | 0.2117 | 0.3173 | 0.4758 | 0.6343 | 18% |
| Xe–Xe | 4.549 | 1 | 0.0209 | 0.0908 | 0.1807 | 0.2708 | 0.4061 | 0.5413 | 20% |
| Xe–Xe | 4.573 | 1 | 0.0279 | 0.1257 | 0.2505 | 0.3754 | 0.5630 | 0.7506 | 5% |
| Xe–Xe | 4.601 | 1 | 0.0328 | 0.1498 | 0.2986 | 0.4476 | 0.6713 | 0.8949 | 16% |
| Xe–Xe | 4.612 | 1 | 0.0243 | 0.1074 | 0.2140 | 0.3207 | 0.4809 | 0.6411 | 12% |
| Xe–Xe | 4.623 | 1 | 0.0252 | 0.1126 | 0.2243 | 0.3362 | 0.5042 | 0.6722 | 2% |
| Xe–Xe | 4.633 | 1 | 0.0321 | 0.1463 | 0.2916 | 0.4372 | 0.6556 | 0.8740 | 15% |
| Xe–Xe | 4.729 | 1 | 0.0269 | 0.1210 | 0.2411 | 0.3614 | 0.5419 | 0.7224 | −8% |
| Xe–Xe | 4.756 | 1 | 0.0280 | 0.1261 | 0.2513 | 0.3767 | 0.5649 | 0.7531 | 17% |
| Xe–Xe | 4.764 | 1 | 0.0277 | 0.1246 | 0.2484 | 0.3723 | 0.5583 | 0.7443 | 17% |
| Xe–Xe | 4.838 | 1 | 0.0346 | 0.1592 | 0.3174 | 0.4759 | 0.7136 | 0.9514 | −6% |
| Xe–Xe | 4.874 | 1 | 0.0438 | 0.2053 | 0.4097 | 0.6143 | 0.9213 | 1.2284 | 10% |
| Xe–Xe | 4.889 | 1 | 0.0248 | 0.1104 | 0.2200 | 0.3297 | 0.4944 | 0.6591 | 5% |
| Xe–Xe | 4.986 | 1 | 0.0544 | 0.2580 | 0.5152 | 0.7725 | 1.1586 | 1.5447 | −22% |
| Xe–Xe | 4.986 | 1 | 0.0294 | 0.1334 | 0.2659 | 0.3986 | 0.5977 | 0.7969 | −7% |
| Xe–Xe | 5.089 | 1 | 0.0465 | 0.2185 | 0.4360 | 0.6538 | 0.9806 | 1.3073 | 1% |
| Xe–Xe | 5.232 | 1 | 0.0446 | 0.2086 | 0.4163 | 0.6242 | 0.9361 | 1.2481 | −2% |

Where a shell is narrow, a measurement sees its thermal σ² and the static variance of its lengths added together. By kind, and split at any gap of over 0.2 Å, these are:

| Pair | Contacts in the primitive cell | Mean length (Å) | Static variance (Å²) | Thermal σ² at 20 K (Å²) | At 300 K | Range of lengths (Å) | Range of σ² at 300 K |
| --- | --- | --- | --- | --- | --- | --- | --- |
| N–N | 4 | 1.098 | 0.0000 | 0.0010 | 0.0010 | 1.098 to 1.098 | 0.0010 to 0.0010 |
| Xe–N | 56 | 4.072 | 0.0316 | 0.0415 | 0.4460 | 3.752 to 4.456 | 0.1457 to 1.5942 |
| V–Se | 60 | 2.563 | 0.0016 | 0.0024 | 0.0055 | 2.479 to 2.644 | 0.0043 to 0.0072 |
| Se–Se | 8 | 2.329 | 0.0025 | 0.0017 | 0.0038 | 2.279 to 2.406 | 0.0022 to 0.0077 |
| Se–Xe | 35 | 4.282 | 0.0942 | 0.0117 | 0.1328 | 3.927 to 5.039 | 0.0584 to 0.3749 |
| Xe–Xe | 62 | 4.408 | 0.0713 | 0.0175 | 0.2205 | 4.060 to 5.232 | 0.0624 to 0.7725 |

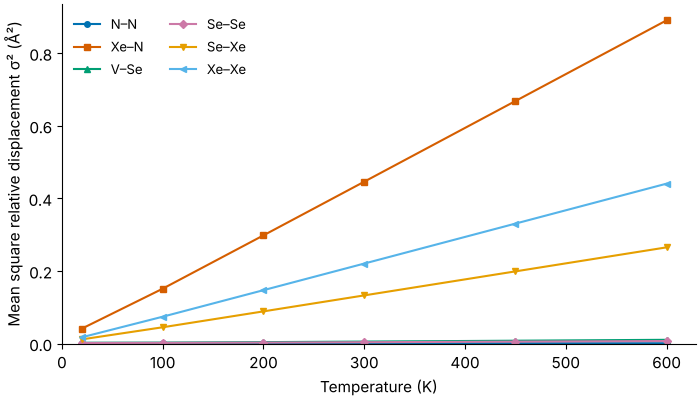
The mean σ² of each kind of near contact in S223. A stiff bond has a small value that rises slowly.

#### Pair distribution

Every pair within 13.5 Å adds a Gaussian of variance σ² at its distance. With ρᵢⱼ(r) the pairs of two elements per Å and per atom, each counted from both of its atoms, ρ the atoms per Å³ and w an element's weight, G(r) = Σ wᵢ·wⱼ·ρᵢⱼ(r)/(⟨w⟩²·r) − 4πr·ρ. Here ρ = 1/33.684. For X-rays w is taken as the atomic number, and for neutrons it is the natural element's scattering length in pymatgen's table. That length is negative for V, whose pairs with the other elements give negative peaks. At 300 K, in 1/Å²:

| r (Å) | X-rays | neutrons |
| --- | --- | --- |
| 1.20 | −0.45 | −0.42 |
| 1.30 | −0.48 | −0.48 |
| 1.40 | −0.52 | −0.52 |
| 1.50 | −0.56 | −0.55 |
| 1.60 | −0.60 | −0.59 |
| 1.70 | −0.63 | −0.63 |
| 1.80 | −0.67 | −0.66 |
| 1.90 | −0.71 | −0.69 |
| 2.00 | −0.74 | −0.73 |
| 2.10 | −0.78 | −0.76 |
| 2.20 | −0.69 | −0.57 |
| 2.30 | −0.10 | 0.45 |
| 2.40 | −0.19 | −0.41 |
| 2.50 | 1.25 | −0.97 |
| 2.60 | 1.39 | −1.12 |
| 2.70 | −0.28 | −0.91 |
| 2.80 | −0.90 | −0.78 |
| 2.90 | −0.90 | −0.65 |
| 3.00 | −0.64 | −0.16 |
| 3.10 | −0.04 | 0.89 |
| 3.20 | 0.33 | 1.50 |
| 3.30 | 0.50 | 1.78 |
| 3.40 | 0.53 | 1.82 |
| 3.50 | 0.21 | 1.20 |
| 3.60 | −0.01 | 0.66 |
| 3.70 | 0.04 | 0.52 |
| 3.80 | 0.19 | 0.46 |
| 3.90 | 0.43 | 0.43 |
| 4.00 | 0.81 | 0.51 |
| 4.10 | 1.14 | 0.54 |
| 4.20 | 1.17 | 0.30 |
| 4.30 | 0.94 | −0.06 |
| 4.40 | 0.63 | −0.30 |
| 4.50 | 0.39 | −0.26 |
| 4.60 | 0.45 | 0.30 |
| 4.70 | 0.59 | 0.89 |
| 4.80 | 0.33 | 0.62 |
| 4.90 | 0.11 | 0.39 |
| 5.00 | −0.10 | 0.26 |
| 5.10 | −0.54 | −0.38 |
| 5.20 | −0.71 | −0.82 |
| 5.30 | −0.48 | −0.91 |
| 5.40 | −0.17 | −0.98 |
| 5.50 | −0.06 | −0.99 |
| 5.60 | −0.08 | −0.72 |
| 5.70 | −0.03 | −0.20 |
| 5.80 | 0.02 | 0.19 |
| 5.90 | 0.02 | 0.32 |
| 6.00 | 0.01 | 0.30 |
| 6.10 | −0.01 | 0.25 |
| 6.20 | 0.04 | 0.28 |
| 6.30 | 0.13 | 0.29 |
| 6.40 | 0.25 | 0.17 |
| 6.50 | 0.38 | 0.08 |
| 6.60 | 0.52 | 0.28 |
| 6.70 | 0.59 | 0.63 |
| 6.80 | 0.40 | 0.59 |
| 6.90 | 0.04 | 0.18 |
| 7.00 | −0.15 | −0.09 |
| 7.10 | −0.06 | −0.09 |
| 7.20 | 0.12 | −0.09 |
| 7.30 | 0.20 | −0.11 |
| 7.40 | 0.16 | −0.01 |
| 7.50 | 0.15 | 0.29 |
| 7.60 | 0.25 | 0.66 |
| 7.70 | 0.36 | 0.95 |
| 7.80 | 0.37 | 0.94 |
| 7.90 | 0.24 | 0.56 |
| 8.00 | 0.13 | 0.13 |

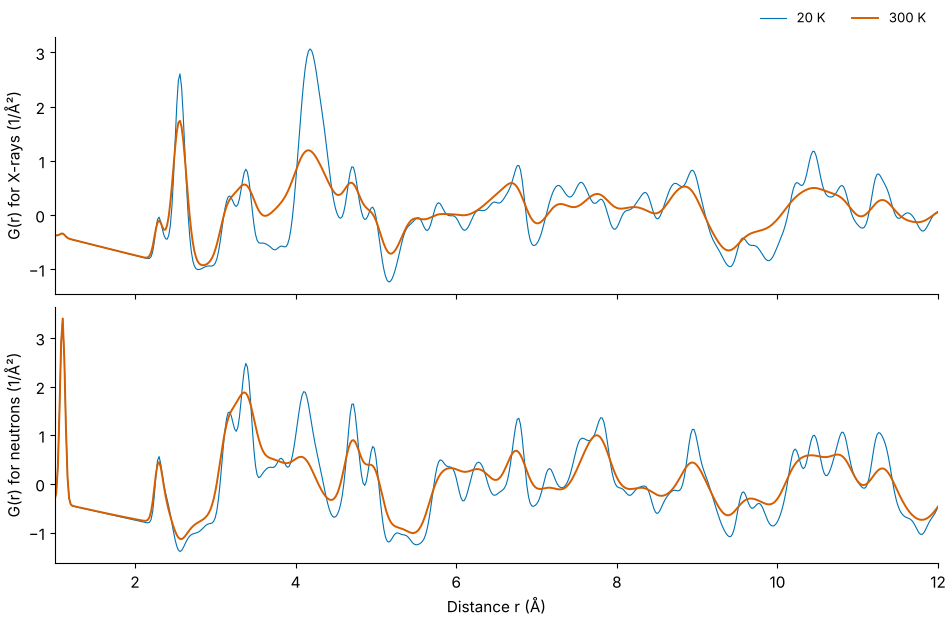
The reduced pair distribution function of S223 at 20 and 300 K, weighted for X-rays and for neutrons. The peaks' widths come from harmonic vibration alone, with no instrument's blur.

#### Kinetic energies and isotopes

An atom's kinetic energy K is half of its share of every mode's energy, and its mean force constant is its mass times its mean square angular frequency. K exceeds the classical 3kT/2 by an amount that, when hot, goes as the force constant over the mass, so among one element's sites the stiffest draws the heavy isotopes most. Modes too soft to count elsewhere are given their classical energy here. For a nominal isotope one unit heavier than the element's mean mass m, whether or not it has one, ln β = (K/kT − 3/2)/(m + 1), to first order in the mass. For the first site below at 300 K that is (69.047/25.852 − 1.5)/(14.01 + 1) = 78.02×10⁻³. Between two phases at equilibrium the difference of their 1000 ln β is the vibrational part of the fractionation, per thousand. In the heaviest elements the nucleus's size matters more.

| Element | Atoms | Nearest neighbour (Å) | K at 20 K (meV) | K at 300 K | K at 600 K | Force constant (N/m) | 1000 ln β at 300 K | At 600 K |
| --- | --- | --- | --- | --- | --- | --- | --- | --- |
| N | 1 | 1.098 | 40.976 | 69.047 | 101.517 | 766 | 78.02 | 30.88 |
| N | 1 | 1.098 | 40.858 | 69.030 | 101.509 | 766 | 77.98 | 30.87 |
| N | 1 | 1.098 | 40.653 | 69.016 | 101.503 | 766 | 77.94 | 30.86 |
| N | 1 | 1.098 | 40.786 | 69.028 | 101.507 | 766 | 77.97 | 30.87 |
| N | 1 | 1.098 | 40.737 | 69.017 | 101.502 | 766 | 77.94 | 30.86 |
| N | 1 | 1.098 | 40.511 | 68.999 | 101.494 | 766 | 77.90 | 30.85 |
| N | 1 | 1.098 | 40.556 | 68.999 | 101.492 | 766 | 77.90 | 30.85 |
| N | 1 | 1.098 | 40.468 | 68.990 | 101.488 | 766 | 77.87 | 30.84 |
| V | 1 | 2.526 | 23.830 | 43.964 | 80.211 | 216 | 3.86 | 0.99 |
| V | 1 | 2.507 | 21.460 | 43.106 | 79.767 | 180 | 3.22 | 0.82 |
| V | 1 | 2.521 | 24.047 | 44.063 | 80.264 | 221 | 3.94 | 1.01 |
| V | 1 | 2.528 | 23.841 | 43.981 | 80.220 | 217 | 3.87 | 0.99 |
| V | 1 | 2.479 | 21.746 | 43.224 | 79.828 | 185 | 3.31 | 0.85 |
| V | 1 | 2.522 | 23.922 | 44.025 | 80.244 | 219 | 3.91 | 1.00 |
| V | 1 | 2.509 | 21.428 | 43.100 | 79.764 | 180 | 3.22 | 0.82 |
| V | 1 | 2.479 | 21.781 | 43.232 | 79.832 | 185 | 3.32 | 0.85 |
| Se | 1 | 2.406 | 12.651 | 40.510 | 78.434 | 110 | 0.84 | 0.21 |
| Se | 1 | 2.551 | 16.400 | 41.307 | 78.837 | 161 | 1.22 | 0.31 |
| Se | 1 | 2.291 | 13.916 | 40.970 | 78.674 | 141 | 1.06 | 0.27 |
| Se | 1 | 2.530 | 14.790 | 40.865 | 78.612 | 133 | 1.01 | 0.26 |
| Se | 1 | 2.291 | 13.995 | 40.989 | 78.684 | 142 | 1.07 | 0.27 |
| Se | 1 | 2.341 | 13.215 | 40.713 | 78.539 | 124 | 0.94 | 0.24 |
| Se | 1 | 2.336 | 13.376 | 40.756 | 78.561 | 127 | 0.96 | 0.24 |
| Se | 1 | 2.522 | 16.685 | 41.372 | 78.871 | 165 | 1.25 | 0.32 |
| Se | 1 | 2.280 | 13.835 | 40.969 | 78.674 | 141 | 1.06 | 0.27 |
| Se | 1 | 2.553 | 16.412 | 41.308 | 78.838 | 161 | 1.22 | 0.31 |
| Se | 1 | 2.279 | 13.687 | 40.943 | 78.661 | 139 | 1.05 | 0.27 |
| Se | 1 | 2.280 | 13.790 | 40.954 | 78.666 | 140 | 1.05 | 0.27 |
| Se | 1 | 2.279 | 13.873 | 40.979 | 78.679 | 142 | 1.06 | 0.27 |
| Se | 1 | 2.479 | 14.609 | 40.825 | 78.592 | 130 | 0.99 | 0.25 |
| Se | 1 | 2.341 | 13.270 | 40.729 | 78.547 | 125 | 0.94 | 0.24 |
| Se | 1 | 2.521 | 16.749 | 41.390 | 78.880 | 167 | 1.26 | 0.32 |
| Se | 1 | 2.336 | 13.126 | 40.707 | 78.537 | 123 | 0.93 | 0.24 |
| Se | 1 | 2.291 | 13.904 | 40.983 | 78.681 | 142 | 1.07 | 0.27 |
| Se | 1 | 2.291 | 13.974 | 40.994 | 78.687 | 143 | 1.07 | 0.27 |
| Se | 1 | 2.538 | 14.568 | 40.798 | 78.577 | 128 | 0.98 | 0.25 |
| Se | 1 | 2.406 | 12.626 | 40.553 | 78.457 | 113 | 0.86 | 0.22 |
| Se | 1 | 2.479 | 14.403 | 40.770 | 78.564 | 127 | 0.96 | 0.24 |
| Se | 1 | 2.406 | 12.733 | 40.565 | 78.463 | 114 | 0.86 | 0.22 |
| Se | 1 | 2.406 | 12.888 | 40.565 | 78.462 | 114 | 0.86 | 0.22 |
| Xe | 1 | 3.752 | 3.744 | 38.867 | 77.601 | 9 | 0.03 | 0.01 |
| Xe | 1 | 3.888 | 3.615 | 38.856 | 77.595 | 8 | 0.02 | 0.01 |
| Xe | 1 | 4.033 | 3.549 | 38.850 | 77.592 | 8 | 0.02 | 0.01 |
| Xe | 1 | 3.924 | 3.362 | 38.835 | 77.585 | 6 | 0.02 | 0.00 |
| Xe | 1 | 4.013 | 3.509 | 38.847 | 77.590 | 7 | 0.02 | 0.01 |
| Xe | 1 | 3.821 | 3.587 | 38.854 | 77.594 | 8 | 0.02 | 0.01 |
| Xe | 1 | 3.892 | 3.500 | 38.846 | 77.590 | 7 | 0.02 | 0.01 |
| Xe | 1 | 3.797 | 3.594 | 38.855 | 77.595 | 8 | 0.02 | 0.01 |
| Xe | 1 | 3.876 | 3.487 | 38.844 | 77.589 | 7 | 0.02 | 0.00 |
| Xe | 1 | 3.884 | 3.447 | 38.842 | 77.588 | 7 | 0.02 | 0.00 |
| Xe | 1 | 3.970 | 3.501 | 38.846 | 77.590 | 7 | 0.02 | 0.01 |
| Xe | 1 | 3.877 | 3.522 | 38.849 | 77.591 | 7 | 0.02 | 0.01 |
| Xe | 1 | 3.860 | 3.403 | 38.838 | 77.586 | 6 | 0.02 | 0.00 |
| Xe | 1 | 3.965 | 3.574 | 38.853 | 77.594 | 8 | 0.02 | 0.01 |
| Xe | 1 | 3.833 | 3.389 | 38.837 | 77.586 | 6 | 0.02 | 0.00 |
| Xe | 1 | 3.876 | 3.429 | 38.841 | 77.587 | 7 | 0.02 | 0.00 |

### Limits

As a test, six supercells were drawn from the harmonic phonons' own distribution of displacements, with zero-point motion. This is the rms force that the harmonic constants miss in them, as a share of the whole, at the first of 100, 300 and 600 K where it passes 40%. The test's supercell is smaller than the phonons', and has harmonic constants of its own. A large share need not shift an element's mean frequency much.

| T (K) | All atoms of S223 | N | V | Se | Xe |
| --- | --- | --- | --- | --- | --- |
| 100 | 101% | 102% | 19% | 17% | 52% |

The motion is harmonic, so the peaks are symmetric. These values have no error bar of their own. For these phonons DFT's structure of S223 was relaxed afresh in the learned potential, which changed it by 4.8% in volume and up to 0.86 Å in an atom's place. The phonons are those of the result, which can differ from the search's structure too. With the force constants interpolated between the supercell's own wave vectors, S223 has imaginary modes down to 0.10i THz, which are left out of any sum that meets them. At q = (1/2, 0, 0) in the conventional cell's reciprocal axes, interpolation gives 0.10i THz, and a supercell that holds that wave vector gives 0.10i THz. So the potential has a weak instability there, and values that hang on the lowest modes are unsure. The potential has no spins, so magnetic order, its heat capacity and its coupling to the lattice are left out. In S223 101% of the rms force at 100 K isn't harmonic, so its values at that temperature and above are rough. No separate long-range electric term is added to the phonons, so the splitting of longitudinal from transverse optical modes is missing at Γ and rough near it. The Xe–N shell has no clear end, as the next distance after 4.456 Å is 4.542 Å. The Se–Xe shell has no clear end, as the next distance after 5.039 Å is 5.312 Å. The Xe–Xe shell has no clear end, as the next distance after 5.232 Å is 5.471 Å. A shell ends at the widest gap in its distances that begins within 1.35 times the shortest. For loose contacts a small change of structure can move that end far, so their counts and means can't be compared between polymorphs. The Xe–N contacts stop at 4.456 Å, and the next is at 4.542 Å. The Se–Xe contacts stop at 5.039 Å, and the next is at 5.312 Å. The Xe–Xe contacts stop at 5.232 Å, and the next is at 5.471 Å.

